# Simulated properties of Sr2HSN, polymorph S11

The nominal charges in Sr2HSN are Sr +2, H +1, S -2 and N -3. A structure search gave the polymorphs and their orderings their names. “The learned potential” is the interatomic potential of that search. These logs supplement a report on the compound, whose other calculations supply the inputs that aren't derived here.

S11, an ordered state, as relaxed in r²SCAN+rVV10 with no U, in fractional coordinates:
P21/m; a 5.991, b 4.031, c 8.078, α 90.0, β 95.8, γ 90.0
Sr 2e 0.734 0.750 0.367
Sr 2e 0.709 0.750 0.908
H 2e 0.867 0.250 0.185
S 2e 0.771 0.250 0.643
N 2e 0.703 0.250 0.133
Sr has 5 or 6 S/N at 2.45–3.02 Å; H has 1 N at 1.03 Å.
By those neighbours, the Sr polyhedra share corners and edges with one another and form a three-dimensional network; no two H share an anion. All the bonds between cations and anions together form a three-dimensional network.

A calculation below may use another cell or other axes, or relax the structure again.

## Thermal expansion and heat capacity of polymorph S11

The phonons here are calculated in the learned interatomic potential that was used for the structure search.

A harmonic crystal doesn't expand. A real one does because its frequencies change with strain, so that straining it can lower the phonons' free energy at the cost of some elastic energy. Two routes are taken. The first expands to first order about the static structure, which gives every direction. The second finds the least of the free energy over several volumes, which also gives the bulk modulus against temperature, but it keeps the static shape of the cell at each volume. Neither includes the change of frequency that the phonons' own amplitudes bring.

### Polymorph S11

The structure (P2_1/m, 10 atoms) was taken from DFT and relaxed again in the learned potential, since phonons need a structure at rest in the forces that are used. Its volume went from 19.409 to 19.275 Å³ per atom, a change of −0.7%, and the furthest that an atom moved within the cell was 0.010 Å. The conventional cell is then a = 5.978, b = 4.021 and c = 8.057 Å, with α = 90.0°, β = 95.6° and γ = 90.0°.

The force constants come from moving each of the 10 atoms of the primitive cell by ±0.02 Å along three axes, in a supercell of 240 atoms whose shortest repeat is 18.2 Å. On a mesh of 18×12×8 wave vectors, which avoids Γ, the frequencies reach 98.84 THz and average 13.50 THz. The lowest is 0.23 THz, so none is imaginary.

The mesh's modes are spread as follows, per atom of the crystal. Each mode is divided among the elements by their shares of its kinetic energy.

| Frequency (THz) | All | H | N | S | Sr |
| --- | --- | --- | --- | --- | --- |
| 0.00 to 3.29 | 0.5483 | 0.0030 | 0.0175 | 0.0425 | 0.4852 |
| 3.29 to 6.59 | 0.9649 | 0.0028 | 0.0247 | 0.2872 | 0.6502 |
| 6.59 to 9.88 | 0.6793 | 0.0170 | 0.3548 | 0.2589 | 0.0486 |
| 9.88 to 13.18 | 0.2075 | 0.0174 | 0.1673 | 0.0104 | 0.0123 |
| 13.18 to 16.47 | 0.0306 | 0.0293 | 0.0011 | 0.0001 | 0.0002 |
| 16.47 to 19.77 | 0.3694 | 0.3435 | 0.0216 | 0.0009 | 0.0035 |
| 95.55 to 98.85 | 0.2000 | 0.1870 | 0.0130 | 0.0000 | 0.0000 |

#### Heat capacity and entropy

With x = hν/kT, a mode adds k·x²eˣ/(eˣ − 1)² to the heat capacity, k[x/(eˣ − 1) − ln(1 − e⁻ˣ)] to the entropy, and hν/2 + kT ln(1 − e⁻ˣ) to the free energy. These are averaged over the mesh, and given per atom. The mean square frequency is 724.35 THz², which corresponds to a Debye temperature of (h/k)·√(5⟨ν²⟩/3) = 1668 K.

| T (K) | Free energy (meV) | Energy (meV) | Entropy (k) | Cv (k) | Cv (J/(g K)) |
| --- | --- | --- | --- | --- | --- |
| 0 | 83.77 | 83.77 | 0.0000 | 0.0000 | 0.0000 |
| 30 | 83.71 | 83.92 | 0.0817 | 0.2244 | 0.0420 |
| 40 | 83.61 | 84.20 | 0.1712 | 0.4099 | 0.0766 |
| 50 | 83.41 | 84.63 | 0.2834 | 0.6025 | 0.1127 |
| 75 | 82.45 | 86.42 | 0.6138 | 1.0428 | 0.1950 |
| 100 | 80.75 | 89.06 | 0.9634 | 1.3886 | 0.2597 |
| 125 | 78.31 | 92.34 | 1.3027 | 1.6495 | 0.3085 |
| 150 | 75.16 | 96.12 | 1.6218 | 1.8488 | 0.3457 |
| 200 | 66.90 | 104.73 | 2.1949 | 2.1273 | 0.3978 |
| 250 | 56.35 | 114.31 | 2.6902 | 2.3066 | 0.4313 |
| 300 | 43.81 | 124.52 | 3.1221 | 2.4266 | 0.4538 |
| 350 | 29.52 | 135.17 | 3.5027 | 2.5097 | 0.4693 |
| 400 | 13.69 | 146.12 | 3.8420 | 2.5690 | 0.4804 |
| 450 | −3.54 | 157.28 | 4.1472 | 2.6127 | 0.4886 |
| 500 | −22.01 | 168.62 | 4.4243 | 2.6461 | 0.4948 |
| 600 | −62.29 | 191.64 | 4.9112 | 2.6937 | 0.5037 |
| 700 | −106.46 | 215.00 | 5.3291 | 2.7277 | 0.5101 |
| 800 | −153.99 | 238.63 | 5.6952 | 2.7547 | 0.5151 |
| 900 | −204.49 | 262.47 | 6.0210 | 2.7778 | 0.5194 |
| 1000 | −257.67 | 286.50 | 6.3147 | 2.7983 | 0.5233 |

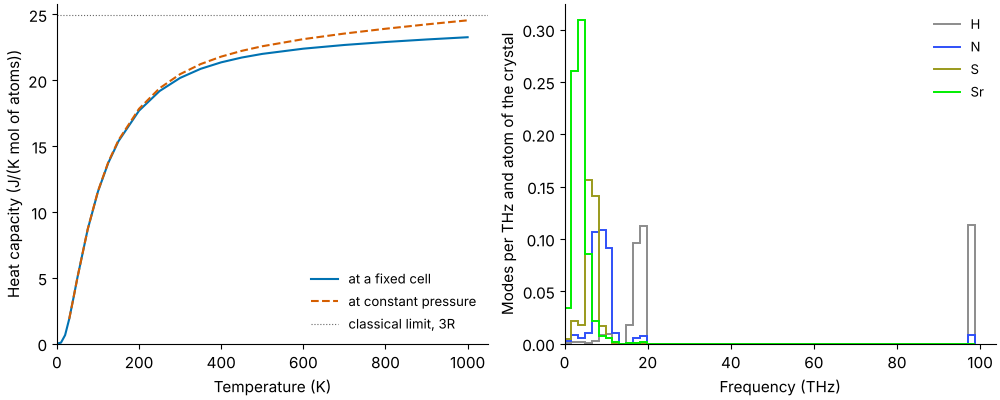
The lattice's heat capacity in S11 (left), and the density of the phonons from which it comes, divided among the elements by their shares of each mode's kinetic energy (right).

#### Stiffness

The cell was strained by ±0.6% in each of the six Voigt directions, with shears as engineering strains, and its atoms were relaxed each time. x, y and z are the Cartesian axes in which the conventional cell's unit vectors are a = (1.000, 0.000, 0.000), b = (0.000, 1.000, 0.000), c = (−0.098, 0.000, 0.995). Stresses are in GPa, and positive in tension.

| Strain | xx | yy | zz | yz | xz | xy | Energy (meV/atom) | Largest shift (Å) |
| --- | --- | --- | --- | --- | --- | --- | --- | --- |
| +xx | 0.438 | 0.122 | 0.119 | 0.000 | −0.005 | 0.000 | 0.162 | 0.018 |
| −xx | −0.487 | −0.128 | −0.120 | 0.000 | 0.006 | 0.000 | 0.174 | 0.018 |
| +yy | 0.124 | 0.699 | 0.245 | 0.000 | −0.010 | 0.000 | 0.254 | 0.004 |
| −yy | −0.127 | −0.722 | −0.261 | 0.000 | 0.011 | 0.000 | 0.259 | 0.004 |
| +zz | 0.118 | 0.245 | 0.674 | 0.000 | −0.084 | 0.000 | 0.244 | 0.007 |
| −zz | −0.121 | −0.260 | −0.693 | 0.000 | 0.087 | 0.000 | 0.249 | 0.007 |
| +yz | −0.002 | −0.006 | −0.006 | 0.321 | 0.000 | −0.008 | 0.116 | 0.003 |
| −yz | −0.002 | −0.006 | −0.006 | −0.321 | 0.000 | 0.008 | 0.116 | 0.003 |
| +xz | −0.008 | −0.011 | −0.084 | 0.000 | 0.141 | 0.000 | 0.051 | 0.008 |
| −xz | 0.004 | 0.010 | 0.087 | 0.000 | −0.141 | 0.000 | 0.051 | 0.008 |
| +xy | 0.000 | 0.002 | −0.002 | −0.008 | −0.001 | 0.094 | 0.034 | 0.021 |
| −xy | 0.000 | 0.002 | −0.002 | 0.008 | −0.001 | −0.094 | 0.034 | 0.021 |

Each column of the stiffness is the difference between two such stresses over 0.012. So C₁₁ = (0.438 − (−0.487))/0.012 = 77.0 GPa. Making the matrix symmetric and giving it the relaxed structure's symmetry changes no entry by more than 0.1 GPa.

| C (GPa) | xx | yy | zz | yz | xz | xy |
| --- | --- | --- | --- | --- | --- | --- |
| xx | 77.0 | 20.9 | 19.9 | 0.0 | −1.0 | 0.0 |
| yy | 20.9 | 118.4 | 42.1 | 0.0 | −1.8 | 0.0 |
| zz | 19.9 | 42.1 | 113.9 | 0.0 | −14.2 | 0.0 |
| yz | 0.0 | 0.0 | 0.0 | 53.5 | 0.0 | −1.3 |
| xz | −1.0 | −1.8 | −14.2 | 0.0 | 23.5 | 0.0 |
| xy | 0.0 | 0.0 | 0.0 | −1.3 | 0.0 | 15.6 |

Its least eigenvalue is 15.6 GPa, so it resists every strain. Its inverse is the compliance S, and one over the sum of S's upper left nine entries is the static bulk modulus under even pressure, 48.3 GPa.

#### Grüneisen parameters

The force constants were calculated again in each of the twelve strained cells. A mode with eigenvector e and angular frequency ω then has γᵢ = −⟨e|∂D/∂εᵢ|e⟩/(2ω²) = −∂ln ω/∂εᵢ, where D is the dynamical matrix, and its volume parameter is the mean of γ along x, y and z. The optical modes at Γ are these. Each tensor is given the relaxed structure's symmetry, since a supercell can have less. Modes within 0.005 THz share their mean. No separate long-range electric term is added to the phonons, so the splitting of longitudinal from transverse optical modes is missing at Γ and rough near it.

| Mode | THz | Mostly | γ xx | γ yy | γ zz | γ volume |
| --- | --- | --- | --- | --- | --- | --- |
| 4 | 2.56 | Sr 84% | 1.98 | 0.37 | −1.44 | 0.30 |
| 5 | 2.63 | Sr 88% | −1.14 | 0.05 | 2.23 | 0.38 |
| 6 | 3.03 | Sr 99% | −0.48 | 3.17 | 3.49 | 2.06 |
| 7 | 3.09 | Sr 89% | 0.31 | 0.23 | −0.87 | −0.11 |
| 8 | 3.35 | Sr 89% | −0.24 | 0.64 | −0.67 | −0.09 |
| 9 | 3.47 | Sr 94% | 0.83 | 1.65 | 2.22 | 1.56 |
| 10 | 4.35 | Sr 94% | −0.06 | 0.70 | 0.44 | 0.36 |
| 11 | 5.03 | Sr 91% | 0.23 | 1.76 | 2.26 | 1.42 |
| 12 | 5.10 | Sr 92% | −0.28 | 1.71 | 2.01 | 1.15 |
| 13 | 5.73 | S 83% | −0.70 | 2.15 | 3.61 | 1.69 |
| 14 | 5.90 | S 67% | 3.14 | 1.49 | 1.21 | 1.95 |
| 15 | 5.97 | S 85% | −0.22 | 1.82 | 3.30 | 1.63 |
| 16 | 6.18 | S 65% | 3.20 | 1.52 | 0.89 | 1.87 |
| 17 | 6.45 | S 68% | 2.45 | 1.73 | 1.55 | 1.91 |
| 18 | 7.02 | S 78% | 2.66 | 1.41 | 1.20 | 1.75 |
| 19 | 7.47 | N 95% | 0.68 | 3.56 | 3.38 | 2.54 |
| 20 | 7.52 | N 90% | 0.93 | 3.51 | 3.41 | 2.62 |
| 21 | 8.96 | N 79% | −3.12 | −0.37 | −0.25 | −1.24 |
| 22 | 9.09 | N 76% | 0.06 | 1.45 | 1.14 | 0.88 |
| 23 | 9.62 | N 71% | 0.67 | 1.91 | 1.45 | 1.34 |
| 24 | 10.62 | N 85% | −0.60 | 0.36 | 0.08 | −0.05 |
| 25 | 16.17 | H 97% | 0.12 | −0.64 | 2.33 | 0.60 |
| 26 | 16.82 | H 97% | 0.28 | −0.56 | 2.19 | 0.64 |
| 27 | 18.77 | H 91% | 2.86 | 1.11 | 0.08 | 1.35 |
| 28 | 19.34 | H 92% | 2.59 | 1.14 | 0.12 | 1.28 |
| 29 | 98.72 | H 93% | 0.21 | −0.01 | −0.05 | 0.05 |
| 30 | 98.76 | H 93% | 0.20 | −0.01 | −0.04 | 0.05 |

Over the whole mesh, with the branches numbered by frequency at each wave vector:

| Branch | Range (THz) | Mean γ | Its standard deviation | Heat capacity at 300 K (k) | Mostly |
| --- | --- | --- | --- | --- | --- |
| 1 | 0.23 to 2.69 | 0.82 | 1.06 | 0.993 | Sr 85% |
| 2 | 0.34 to 2.90 | 0.99 | 0.75 | 0.990 | Sr 86% |
| 3 | 0.59 to 3.11 | 1.02 | 0.51 | 0.986 | Sr 88% |
| 4 | 2.16 to 3.21 | 0.95 | 0.46 | 0.983 | Sr 89% |
| 5 | 2.46 to 3.55 | 1.05 | 0.50 | 0.980 | Sr 92% |
| 6 | 2.60 to 3.73 | 1.16 | 0.43 | 0.978 | Sr 94% |
| 7 | 3.01 to 3.87 | 1.10 | 0.33 | 0.974 | Sr 94% |
| 8 | 3.31 to 4.13 | 1.07 | 0.30 | 0.971 | Sr 94% |
| 9 | 3.43 to 4.71 | 1.08 | 0.29 | 0.965 | Sr 92% |
| 10 | 3.96 to 4.75 | 1.09 | 0.31 | 0.960 | Sr 92% |
| 11 | 4.27 to 5.40 | 1.10 | 0.22 | 0.951 | Sr 88% |
| 12 | 4.46 to 5.69 | 1.15 | 0.20 | 0.948 | Sr 91% |
| 13 | 5.69 to 6.03 | 1.87 | 0.10 | 0.930 | S 80% |
| 14 | 5.89 to 6.27 | 1.75 | 0.10 | 0.925 | S 81% |
| 15 | 5.94 to 6.77 | 1.70 | 0.07 | 0.917 | S 82% |
| 16 | 6.16 to 6.85 | 1.69 | 0.08 | 0.913 | S 79% |
| 17 | 6.47 to 7.26 | 1.61 | 0.18 | 0.904 | S 78% |
| 18 | 6.90 to 7.52 | 1.66 | 0.29 | 0.898 | S 69% |
| 19 | 7.42 to 8.28 | 1.41 | 0.68 | 0.879 | N 90% |
| 20 | 7.58 to 8.79 | 1.38 | 0.49 | 0.870 | N 83% |
| 21 | 8.31 to 9.19 | 0.93 | 0.48 | 0.850 | N 76% |
| 22 | 8.86 to 10.45 | 0.85 | 0.46 | 0.830 | N 75% |
| 23 | 9.48 to 11.47 | 0.26 | 0.35 | 0.792 | N 83% |
| 24 | 10.04 to 12.83 | 0.22 | 0.48 | 0.774 | N 79% |
| 25 | 16.16 to 17.41 | 0.60 | 0.03 | 0.565 | H 93% |
| 26 | 16.61 to 17.46 | 0.65 | 0.04 | 0.554 | H 94% |
| 27 | 18.39 to 18.99 | 1.25 | 0.05 | 0.499 | H 92% |
| 28 | 18.45 to 19.45 | 1.22 | 0.03 | 0.490 | H 93% |
| 29 | 98.72 to 98.78 | 0.05 | 0.00 | 0.000 | H 93% |
| 30 | 98.73 to 98.84 | 0.05 | 0.00 | 0.000 | H 93% |

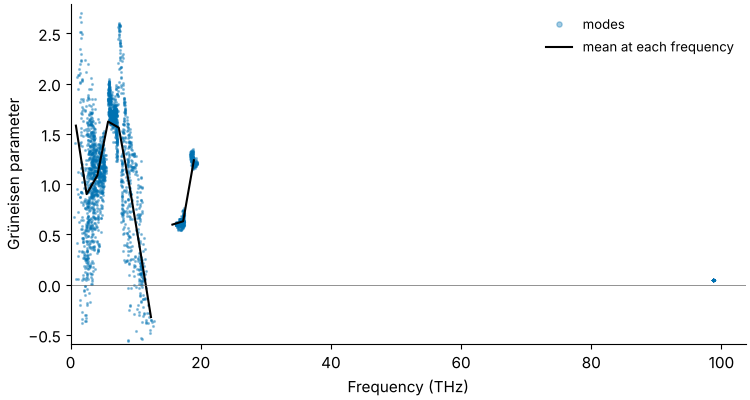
The volume Grüneisen parameters of 2,500 modes of S11 picked at random from the mesh, of which 7 lie outside the plot. A positive one softens as the crystal swells. Modes with a negative one hold 3.5% of the heat capacity at 300 K.

#### Expansion to first order

Warming at a fixed cell builds up a thermal pressure, positive in compression, whose slope with temperature is Σ c·γᵢ/V over the modes, where c is a mode's heat capacity. Letting the cell yield turns that into α = S·Σ c·γ/V. At 300 K, Cv = 2.4266 k per atom and V = 19.275 Å³ per atom, so Cv/V = 1.7382 MPa/K.

| Direction | γ, weighted by heat capacity | Thermal pressure's slope (MPa/K) | α (10⁻⁶/K) |
| --- | --- | --- | --- |
| xx | 0.842 | 1.463 | 11.99 |
| yy | 1.303 | 2.264 | 11.69 |
| zz | 1.304 | 2.266 | 15.69 |
| yz | 0.000 | 0.000 | 0.00 |
| xz | 0.093 | 0.161 | 17.74 |
| xy | 0.000 | 0.000 | 0.00 |

The first three add up to a volume coefficient of 39.4×10⁻⁶/K, and the shears are engineering strains. The tensor's principal values are 4.8, 11.7, 22.9×10⁻⁶/K. Zero-point motion alone swells the static cell by 0.89% in volume. The heat capacity at constant pressure adds T·V·α·C·α, which is 0.0345 k per atom at 300 K.

| T (K) | γ = αBV/Cv | α along a (10⁻⁶/K) | along b | along c | α volume | Volume over the static one (%) | Cp (J/(K mol of atoms)) |
| --- | --- | --- | --- | --- | --- | --- | --- |
| 30 | 1.120 | 2.08 | 0.84 | 0.67 | 3.73 | 0.890 | 1.866 |
| 40 | 1.073 | 3.11 | 1.75 | 1.47 | 6.52 | 0.895 | 3.409 |
| 50 | 1.072 | 4.15 | 2.77 | 2.43 | 9.58 | 0.903 | 5.012 |
| 75 | 1.094 | 6.39 | 5.28 | 4.97 | 16.93 | 0.936 | 8.683 |
| 100 | 1.102 | 7.83 | 7.32 | 7.14 | 22.69 | 0.986 | 11.576 |
| 125 | 1.100 | 8.75 | 8.78 | 8.84 | 26.92 | 1.048 | 13.769 |
| 150 | 1.097 | 9.42 | 9.76 | 10.16 | 30.08 | 1.120 | 15.454 |
| 200 | 1.093 | 10.49 | 10.87 | 11.99 | 34.50 | 1.282 | 17.832 |
| 250 | 1.093 | 11.34 | 11.41 | 13.16 | 37.39 | 1.462 | 19.392 |
| 300 | 1.094 | 11.99 | 11.69 | 13.93 | 39.37 | 1.655 | 20.463 |
| 350 | 1.095 | 12.48 | 11.86 | 14.46 | 40.76 | 1.855 | 21.228 |
| 400 | 1.096 | 12.85 | 11.96 | 14.83 | 41.76 | 2.062 | 21.795 |
| 450 | 1.096 | 13.14 | 12.03 | 15.10 | 42.50 | 2.272 | 22.231 |
| 500 | 1.097 | 13.36 | 12.08 | 15.30 | 43.06 | 2.486 | 22.581 |
| 600 | 1.097 | 13.68 | 12.14 | 15.57 | 43.83 | 2.921 | 23.121 |
| 700 | 1.095 | 13.89 | 12.17 | 15.73 | 44.32 | 3.362 | 23.545 |
| 800 | 1.093 | 14.04 | 12.19 | 15.84 | 44.66 | 3.807 | 23.910 |
| 900 | 1.089 | 14.16 | 12.20 | 15.92 | 44.90 | 4.255 | 24.241 |
| 1000 | 1.086 | 14.25 | 12.21 | 15.97 | 45.08 | 4.705 | 24.550 |

Under 30 K the mesh is too coarse for the few modes that count.

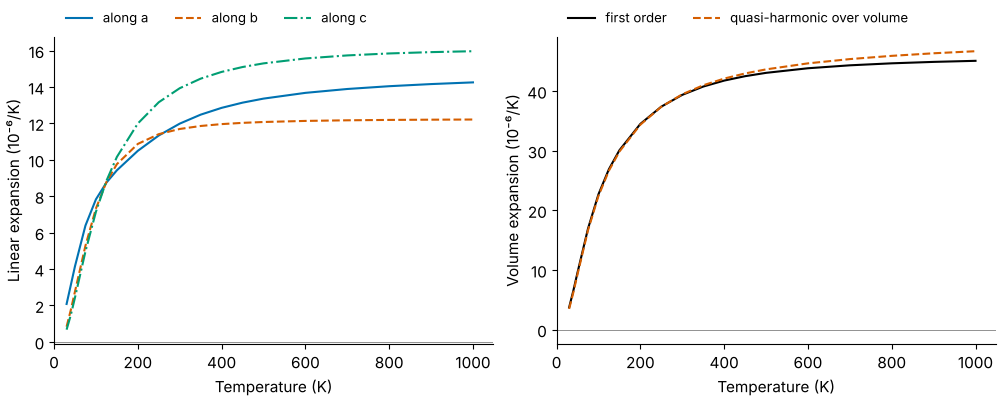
The coefficients of thermal expansion of S11, along the conventional cell's axes to first order (left) and of its volume (right). The quasi-harmonic curve ends where its least free energy leaves the volumes in the fit, or at 1,000 K.

#### The quasi-harmonic approximation over volume

At each of these volumes the cell's shape and the atoms were relaxed in the static potential, and the phonons were calculated again. Energies are in meV per atom, the static one being measured from the static minimum.

| Change (%) | Volume (Å³/atom) | Static energy | Static pressure (GPa) | Lowest mode (THz) | Mean (THz) | Phonons' free energy at 0 K | 300 K | 600 K | 900 K | In the fit |
| --- | --- | --- | --- | --- | --- | --- | --- | --- | --- | --- |
| −3.5 | 18.600 | 3.85 | 1.899 | 0.23 | 13.804 | 85.63 | 47.12 | −56.52 | −196.11 | no |
| −2.0 | 18.889 | 1.22 | 1.033 | 0.23 | 13.673 | 84.82 | 45.71 | −58.97 | −199.66 | yes |
| −1.0 | 19.082 | 0.30 | 0.500 | 0.23 | 13.586 | 84.28 | 44.74 | −60.66 | −202.12 | yes |
| 0.0 | 19.275 | 0.00 | 0.000 | 0.23 | 13.503 | 83.77 | 43.81 | −62.29 | −204.50 | yes |
| 1.0 | 19.468 | 0.28 | −0.465 | 0.23 | 13.421 | 83.26 | 42.83 | −64.03 | −207.03 | yes |
| 2.0 | 19.660 | 1.11 | −0.895 | 0.22 | 13.342 | 82.77 | 41.79 | −65.92 | −209.79 | yes |
| 3.5 | 19.949 | 3.29 | −1.519 | 0.23 | 13.240 | 82.14 | 40.75 | −67.72 | −212.40 | yes |
| 5.0 | 20.239 | 6.54 | −2.068 | 0.23 | 13.136 | 81.49 | 39.36 | −70.24 | −216.11 | yes |
| 7.0 | 20.624 | 12.31 | −2.716 | 0.23 | 13.017 | 80.75 | 37.74 | −73.20 | −220.46 | yes |
| 9.5 | 21.106 | 21.57 | −3.421 | 0.22 | 12.890 | 79.97 | 35.85 | −76.71 | −225.62 | no |

Modes that are imaginary or under 0.1 THz are left out of the sums, and take their entropy with them. So the fit uses the longest run of volumes round the static one in which a real lowest mode keeps a third of its frequency, the share that is left out changes by under 0.05%, the cell relaxed, and the results lie on smooth curves.

The static energy is fitted by a third-order Birch–Murnaghan curve, which gives the calculated pressures within 0.01 GPa, and the phonons' free energy by a parabola, which misses it at 300 K by at most 0.149 meV per atom. Their sum F is least at the equilibrium volume. There B = V·∂²F/∂V², α = (∂s/∂V)/B with s the entropy, and Cp = Cv + T·V·B·α².

| T (K) | Volume (Å³/atom) | B (GPa) | α volume (10⁻⁶/K) | The same to first order | Cp (J/(K mol of atoms)) |
| --- | --- | --- | --- | --- | --- |
| 0 | 19.4427 | 48.0 | 0.0 | 0.0 | 0.000 |
| 50 | 19.4457 | 47.9 | 9.3 | 9.6 | 5.091 |
| 75 | 19.4522 | 47.8 | 16.7 | 16.9 | 8.786 |
| 100 | 19.4617 | 47.7 | 22.4 | 22.7 | 11.679 |
| 125 | 19.4735 | 47.5 | 26.7 | 26.9 | 13.867 |
| 150 | 19.4873 | 47.4 | 29.9 | 30.1 | 15.546 |
| 200 | 19.5190 | 47.0 | 34.4 | 34.5 | 17.914 |
| 250 | 19.5541 | 46.6 | 37.4 | 37.4 | 19.461 |
| 300 | 19.5919 | 46.2 | 39.5 | 39.4 | 20.517 |
| 350 | 19.6313 | 45.9 | 41.0 | 40.8 | 21.265 |
| 400 | 19.6721 | 45.5 | 42.1 | 41.8 | 21.816 |
| 450 | 19.7137 | 45.2 | 43.0 | 42.5 | 22.236 |
| 500 | 19.7567 | 44.8 | 43.6 | 43.1 | 22.571 |
| 600 | 19.8443 | 44.2 | 44.7 | 43.8 | 23.082 |
| 700 | 19.9336 | 43.5 | 45.4 | 44.3 | 23.479 |
| 800 | 20.0247 | 42.9 | 45.9 | 44.7 | 23.818 |
| 900 | 20.1175 | 42.3 | 46.3 | 44.9 | 24.125 |
| 1000 | 20.2112 | 41.7 | 46.7 | 45.1 | 24.408 |

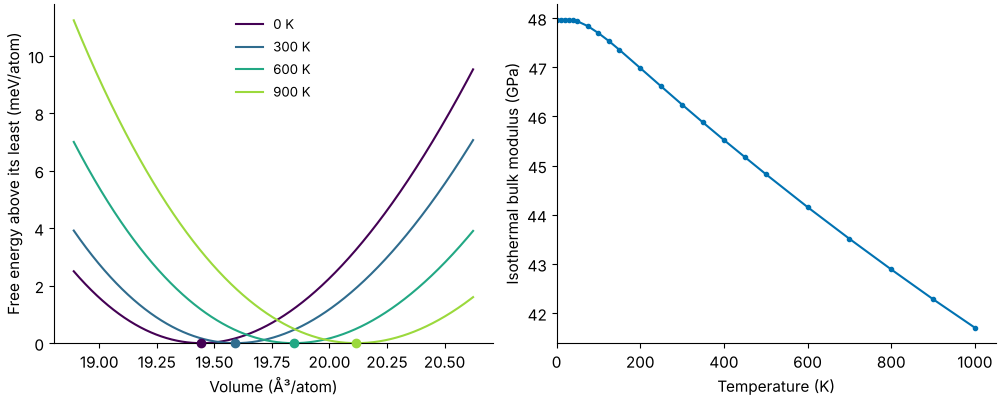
The fitted quasi-harmonic free energy of S11 against volume, each curve measured from its own lowest value, with a dot on each minimum that lies inside the range (left). The bulk modulus is the curvature at the minimum (right).

#### Error bars

The first-order calculation was repeated with a supercell of 140 atoms, a mesh of 12×8×6 and strains of ±1.0%. Its lowest mode is 0.41 THz. At 300 K the two runs give the following.

| Run | α along a (10⁻⁶/K) | along b | along c | α volume | γ = αBV/Cv | Static B (GPa) | Cp (J/(K mol of atoms)) | Entropy (J/(K mol of atoms)) |
| --- | --- | --- | --- | --- | --- | --- | --- | --- |
| Main | 11.99 | 11.69 | 13.93 | 39.37 | 1.09 | 48.28 | 20.46 | 25.96 |
| Repeated | 10.25 | 12.53 | 13.77 | 38.32 | 1.06 | 48.12 | 20.46 | 25.97 |

The fit over volume was repeated without an outer volume.

| Fit | B (GPa) | α volume (10⁻⁶/K) |
| --- | --- | --- |
| All volumes | 46.24 | 39.47 |
| Without the smallest | 46.26 | 39.42 |
| Without the largest | 46.85 | 38.68 |

| Value | Source | Arithmetic | Change |
| --- | --- | --- | --- |
| Volume expansion, first order (10⁻⁶/K) | supercell, mesh and strain | 38.32 − 39.37 | −1.05 |
| Volume expansion, first order (10⁻⁶/K) | the two theories | 39.47 − 39.37 | 0.10 |
| Volume expansion, quasi-harmonic over volume (10⁻⁶/K) | the two theories | 39.37 − 39.47 | −0.10 |
| Volume expansion, quasi-harmonic over volume (10⁻⁶/K) | the fit's range | 38.68 − 39.47 | −0.79 |
| Grüneisen parameter, αBV/Cv | supercell, mesh and strain | 1.06 − 1.09 | −0.03 |
| Grüneisen parameter, αBV/Cv | the two theories | 0.10 × 0.0278, which is BV/Cv in 10⁶ K | 0.00 |
| Cp (J/(K mol of atoms)) | supercell, mesh and strain | 20.46 − 20.46 | 0.00 |
| Cp (J/(K mol of atoms)) | the expansion's bar | 2 × 1.05/39.37 × 0.29, which is Cp − Cv | 0.02 |
| Vibrational entropy (J/(K mol of atoms)) | supercell, mesh and strain | 25.97 − 25.96 | 0.01 |
| Static bulk modulus (GPa) | supercell, mesh and strain | 48.12 − 48.28 | −0.16 |
| Bulk modulus, quasi-harmonic over volume (GPa) | the fit's range | 46.85 − 46.24 | 0.61 |

A value's bar is the root of the sum of the squares of its changes, and at least one in the last place that is printed.

### The polymorph's values

| At 300 K | Value | Error bar | The bar covers |
| --- | --- | --- | --- |
| Volume expansion, first order (10⁻⁶/K) | 39.4 | ±1.1 | supercell, mesh and strain; the two theories |
| Volume expansion, quasi-harmonic over volume (10⁻⁶/K) | 39.5 | ±0.8 | the two theories; the fit's range |
| Grüneisen parameter, αBV/Cv | 1.09 | ±0.03 | supercell, mesh and strain; the two theories |
| Cp (J/(K mol of atoms)) | 20.46 | ±0.02 | supercell, mesh and strain; the expansion's bar |
| Vibrational entropy (J/(K mol of atoms)) | 25.96 | ±0.01 | supercell, mesh and strain |
| Static bulk modulus (GPa) | 48.3 | ±0.2 | supercell, mesh and strain |
| Bulk modulus, quasi-harmonic over volume (GPa) | 46.2 | ±0.6 | the fit's range |
| Cp (J/(g K)) | 0.460 | ±0.001 | supercell, mesh and strain; the expansion's bar |
| Debye temperature of the hot limit, from the mean square frequency (K) | 1668 | not calculated | nothing |

The linear expansion of S11 at 300 K, to first order and in 10⁻⁶/K, is:

| Run | Along a | Along b | Along c | Least principal value | Middle | Greatest |
| --- | --- | --- | --- | --- | --- | --- |
| Main | 12.0 | 11.7 | 13.9 | 4.8 | 11.7 | 22.9 |
| Repeated with other settings | 10.3 | 12.5 | 13.8 | 3.7 | 12.5 | 22.1 |

As a test, six supercells were drawn from the harmonic phonons' own distribution of displacements, with zero-point motion. This is the rms force that the harmonic constants miss in them, as a share of the whole, at the first of 100, 300 and 600 K where it passes 40%. A large share need not shift an element's mean frequency much.

| T (K) | All atoms of S11 | H | N | S | Sr |
| --- | --- | --- | --- | --- | --- |
| 100 | 57% | 58% | 58% | 14% | 27% |

No bar covers anharmonicity beyond the quasi-harmonic level or the functional's error. In S11 57% of the rms force at 100 K isn't harmonic, so its values at that temperature and above are rough. No separate long-range electric term is added to the phonons, so the splitting of longitudinal from transverse optical modes is missing at Γ and rough near it. Values above room temperature assume that the phase survives.

## Thermal conductivity of the lattice of polymorph S11

The phonons here are calculated in the learned interatomic potential that was used for the structure search.

Phonons carry heat in two ways. Each mode travels as a particle until it is scattered, which gives κ = Σ c·v·v·τ/V from its heat capacity c, group velocity v and lifetime τ. Where branches lie closer together than their widths, heat also passes between them like a wave. That second part, the coherence, comes from the terms of the Green–Kubo formula that join two different branches at one wave vector, each weighted by a Lorentzian of their difference in frequency with the sum of their widths. It is negligible in simple crystals, but its share grows with temperature, and it can dominate in large or soft cells. Both need the modes' widths, and so the cubic part of the energy.

### Polymorph S11

The structure (10 atoms in the primitive cell) is at rest in the potential, and its harmonic constants come from a supercell of 240 atoms.

#### How anharmonic it is

Six supercells were drawn at each temperature from the harmonic phonons' own distribution of displacements, with zero-point motion and without modes under 0.3 THz. The measure is the rms of the force that the harmonic constants miss, over the rms of the whole force. Perturbation theory is taken here to be rough where that passes 0.4.

| T (K) | All atoms | H | N | S | Sr |
| --- | --- | --- | --- | --- | --- |
| 100 | 0.566 | 0.578 | 0.581 | 0.138 | 0.269 |
| 300 | 0.585 | 0.612 | 0.609 | 0.204 | 0.293 |
| 600 | 0.626 | 0.666 | 0.664 | 0.267 | 0.346 |

#### Third-order force constants

Each atom of the primitive cell was moved by ±0.03 Å along each axis, together with each atom within 6.01 Å of it, in a supercell of 110 atoms. That took 15,480 supercells. From the force F on a third atom, Φ = −[F(+,+) − F(+,−) − F(−,+) + F(−,−)]/(4h²), where h is the step. The constants were kept for the 9,550 ordered sets of three atoms, the first in the primitive cell, that all lie within that range of one another. They should not depend on the order of the three, and averaging over the orders changed them by 0.42%. They should also sum to zero over any one atom, since moving the whole crystal costs nothing. The cut-off breaks that rule slightly, and restoring it changed them by 0.24%.

#### Widths

A mode decays into two others, or merges with one, at a rate given by the golden rule, and its width is that rate over 2π. The sum runs over a mesh of 980 wave vectors, of which 288 are distinct, with tetrahedra for the conservation of energy. Natural isotopes add a width that doesn't depend on temperature. Widths here are full widths in THz, and a lifetime is τ = 1/(2π × width). These are the optical modes at Γ. The rule fails for a mode that is wider than its frequency, and overstates the isotopes' width in a flat branch. No separate long-range electric term is added to the phonons, so the splitting of longitudinal from transverse optical modes is missing at Γ and rough near it.

| Mode | THz | Width at 100 K | 300 K | 600 K | From isotopes | Lifetime at 300 K (ps) |
| --- | --- | --- | --- | --- | --- | --- |
| 4 | 2.56 | 0.0066 | 0.0230 | 0.0469 | 0.0003 | 6.84 |
| 5 | 2.63 | 0.0057 | 0.0293 | 0.0633 | 0.0003 | 5.38 |
| 6 | 3.03 | 0.0137 | 0.0686 | 0.1459 | 0.0003 | 2.31 |
| 7 | 3.09 | 0.0041 | 0.0207 | 0.0442 | 0.0004 | 7.55 |
| 8 | 3.35 | 0.0050 | 0.0243 | 0.0519 | 0.0004 | 6.43 |
| 9 | 3.47 | 0.0110 | 0.0529 | 0.1123 | 0.0009 | 2.96 |
| 10 | 4.35 | 0.0171 | 0.0736 | 0.1543 | 0.0006 | 2.14 |
| 11 | 5.03 | 0.0264 | 0.0939 | 0.1922 | 0.0007 | 1.68 |
| 12 | 5.10 | 0.0272 | 0.0921 | 0.1877 | 0.0008 | 1.71 |
| 13 | 5.73 | 0.0242 | 0.0918 | 0.1889 | 0.0003 | 1.73 |
| 14 | 5.90 | 0.0436 | 0.1533 | 0.3131 | 0.0124 | 0.961 |
| 15 | 5.97 | 0.0194 | 0.0642 | 0.1303 | 0.0050 | 2.30 |
| 16 | 6.18 | 0.0485 | 0.1782 | 0.3656 | 0.0056 | 0.866 |
| 17 | 6.45 | 0.0693 | 0.2324 | 0.4726 | 0.0023 | 0.678 |
| 18 | 7.02 | 0.0470 | 0.1391 | 0.2788 | 0.0091 | 1.07 |
| 19 | 7.47 | 0.2016 | 0.5947 | 1.1993 | 0.0006 | 0.267 |
| 20 | 7.52 | 0.1460 | 0.4632 | 0.9429 | 0.0007 | 0.343 |
| 21 | 8.96 | 0.0942 | 0.3548 | 0.7573 | 0.0007 | 0.448 |
| 22 | 9.09 | 0.1481 | 0.3865 | 0.7663 | 0.0002 | 0.412 |
| 23 | 9.62 | 0.1946 | 0.5280 | 1.0686 | 0.0004 | 0.301 |
| 24 | 10.62 | 0.1721 | 0.4325 | 0.8600 | 0.0015 | 0.367 |
| 25 | 16.17 | 0.2783 | 1.0595 | 2.2226 | 0.0160 | 0.148 |
| 26 | 16.82 | 0.2478 | 0.8722 | 1.8078 | 0.0425 | 0.174 |
| 27 | 18.77 | 0.3904 | 0.8255 | 1.5574 | 0.0979 | 0.172 |
| 28 | 19.34 | 0.6539 | 1.3903 | 2.6200 | 0.0203 | 0.113 |
| 29 | 98.72 | 0.0000 | 0.0000 | 0.0000 | the rule fails | none |
| 30 | 98.76 | 0.0000 | 0.0000 | 0.0000 | the rule fails | none |

Over the whole mesh at 300 K, with the branches numbered by frequency and the means weighted by heat capacity:

| Branch | Mean THz | Heat capacity (kJ/(m³ K)) | Mean speed (km/s) | Mean width (THz) | Particle conductivity (mW/(m K)) |
| --- | --- | --- | --- | --- | --- |
| 1 | 1.76 | 71.0 | 1.727 | 0.0289 | 724.4 |
| 2 | 2.13 | 70.8 | 1.722 | 0.0344 | 636.5 |
| 3 | 2.50 | 70.6 | 1.759 | 0.0359 | 795.9 |
| 4 | 2.81 | 70.4 | 1.142 | 0.0410 | 182.7 |
| 5 | 3.09 | 70.2 | 1.070 | 0.0430 | 131.4 |
| 6 | 3.26 | 70.0 | 1.173 | 0.0462 | 173.3 |
| 7 | 3.48 | 69.8 | 1.008 | 0.0420 | 119.1 |
| 8 | 3.71 | 69.6 | 1.008 | 0.0419 | 111.2 |
| 9 | 4.08 | 69.1 | 1.112 | 0.0588 | 119.5 |
| 10 | 4.38 | 68.8 | 0.779 | 0.0772 | 42.2 |
| 11 | 4.87 | 68.1 | 1.159 | 0.0843 | 73.0 |
| 12 | 5.04 | 67.9 | 1.024 | 0.0907 | 54.7 |
| 13 | 5.86 | 66.6 | 0.384 | 0.1081 | 6.0 |
| 14 | 6.06 | 66.3 | 0.473 | 0.1023 | 10.4 |
| 15 | 6.41 | 65.7 | 0.639 | 0.0954 | 20.4 |
| 16 | 6.57 | 65.4 | 0.644 | 0.1137 | 18.1 |
| 17 | 6.89 | 64.8 | 0.748 | 0.1265 | 20.0 |
| 18 | 7.13 | 64.3 | 0.555 | 0.1936 | 8.6 |
| 19 | 7.84 | 62.9 | 0.843 | 0.4392 | 7.2 |
| 20 | 8.15 | 62.3 | 1.179 | 0.3480 | 19.6 |
| 21 | 8.81 | 60.9 | 1.236 | 0.3451 | 19.0 |
| 22 | 9.44 | 59.4 | 1.648 | 0.4198 | 29.6 |
| 23 | 10.57 | 56.7 | 1.693 | 0.4806 | 25.2 |
| 24 | 11.09 | 55.4 | 2.108 | 0.5249 | 32.1 |
| 25 | 16.80 | 40.5 | 0.994 | 1.0874 | 2.5 |
| 26 | 17.13 | 39.7 | 0.620 | 1.0916 | 0.9 |
| 27 | 18.68 | 35.7 | 0.591 | 1.4369 | 0.5 |
| 28 | 18.94 | 35.1 | 0.794 | 1.5426 | 0.9 |
| 29 | 98.75 | 0.0 | 0.049 | the rule fails | 0.0 |
| 30 | 98.78 | 0.0 | 0.083 | the rule fails | 0.0 |

The heat capacity comes to 1.74 MJ/(m³ K), and the last column to 3.38 W/(m K). The mean mode moves at 1.08 km/s and has a width of 0.25 THz, against a mean spacing between branches of 98.84/30 = 3.3 THz. Weighted by the particle conductivity, the median speed is 2.37 km/s, the median lifetime 5.5 ps and the median mean free path 13 nm.

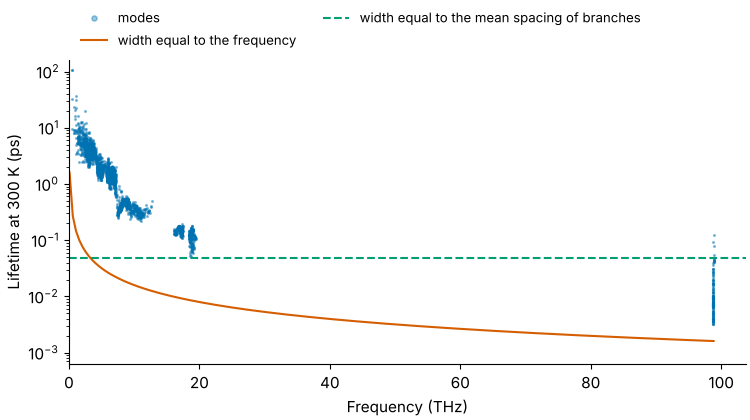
The lifetimes at 300 K of 2,500 modes of S11, picked at random from the mesh's distinct wave vectors. Modes below the dashed line overlap their neighbours, as do some above it where branches crowd. Below the solid line a mode would hardly oscillate, and none of those drawn lies there. The short lifetimes in flat branches from 98.7 THz up are probably artefacts of the rule for isotopes, which fails there.

#### The conductivity

Conductivities are in W/(m K). x, y and z are the Cartesian axes in which the conventional cell's unit vectors are a = (1.000, 0.000, 0.000), b = (0.000, 1.000, 0.000), c = (−0.098, 0.000, 0.995).

| T (K) | xx | yy | zz | yz | xz | xy | Mean as particles | Mean between branches | Mean in total | Width ÷ frequency, capped at 100%, mean by heat capacity |
| --- | --- | --- | --- | --- | --- | --- | --- | --- | --- | --- |
| 50 | 19.778 | 63.462 | 42.633 | 0.000 | −4.238 | 0.000 | 41.929 | 0.028 | 41.958 | 0.1% |
| 100 | 7.044 | 20.929 | 14.646 | 0.000 | −1.340 | 0.000 | 14.118 | 0.088 | 14.206 | 0.5% |
| 150 | 4.277 | 11.650 | 8.414 | 0.000 | −0.751 | 0.000 | 7.974 | 0.139 | 8.114 | 1.0% |
| 200 | 3.141 | 7.965 | 5.899 | 0.000 | −0.510 | 0.000 | 5.490 | 0.178 | 5.668 | 1.5% |
| 300 | 2.145 | 4.934 | 3.766 | 0.000 | −0.296 | 0.000 | 3.385 | 0.230 | 3.615 | 2.7% |
| 400 | 1.693 | 3.644 | 2.831 | 0.000 | −0.197 | 0.000 | 2.459 | 0.264 | 2.723 | 3.7% |
| 500 | 1.434 | 2.930 | 2.308 | 0.000 | −0.140 | 0.000 | 1.937 | 0.287 | 2.224 | 4.8% |
| 600 | 1.268 | 2.475 | 1.973 | 0.000 | −0.102 | 0.000 | 1.600 | 0.305 | 1.905 | 5.8% |
| 750 | 1.107 | 2.035 | 1.648 | 0.000 | −0.065 | 0.000 | 1.271 | 0.326 | 1.597 | 7.4% |
| 900 | 1.004 | 1.747 | 1.437 | 0.000 | −0.040 | 0.000 | 1.055 | 0.341 | 1.396 | 8.9% |

At 300 K the principal values are 2.09, 3.82 and 4.93, and the terms between branches give 6% of the mean. From 300 to 600 K the mean goes as T to the power −0.92, where particles with a classical heat capacity would give −1. The value at 50 K hangs on few modes, and is the least sure.

With the heat capacity C, the mean conductivity gives the diffusivity κ/C, which sets how fast a change of temperature spreads, and the effusivity √(κC), which sets how much heat a surface takes up.

| T (K) | κ (W/(m K)) | C (MJ/(m³ K)) | Diffusivity (mm²/s) | Effusivity (W √s/(m² K)) |
| --- | --- | --- | --- | --- |
| 100 | 14.2 | 0.995 | 14.3 | 3760 |
| 300 | 3.61 | 1.74 | 2.08 | 2510 |
| 600 | 1.91 | 1.93 | 0.988 | 1920 |

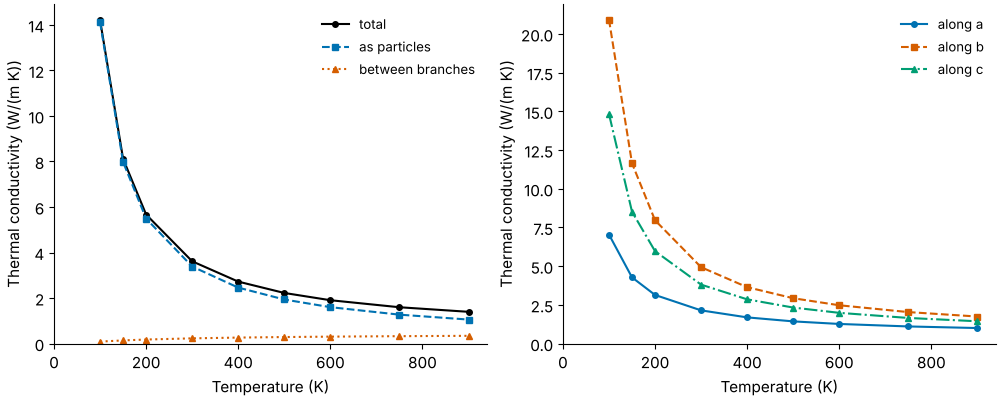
The lattice's thermal conductivity of S11, from the first run (on a mesh, with Lorentzian lines), as the mean over directions with its two parts (left), and in total along the conventional cell's axes (right).

#### Which phonons carry it

| Frequency (THz) | Particle conductivity at 300 K (mW/(m K)) |
| --- | --- |
| 0.00 to 4.94 | 3106.6 |
| 4.94 to 9.88 | 211.2 |
| 9.88 to 14.83 | 62.2 |
| 14.83 to 19.77 | 4.9 |
| 19.77 to 24.71 | 0.0 |
| 24.71 to 29.65 | 0.0 |
| 29.65 to 34.60 | 0.0 |
| 34.60 to 39.54 | 0.0 |
| 39.54 to 44.48 | 0.0 |
| 44.48 to 49.42 | 0.0 |
| 49.42 to 54.37 | 0.0 |
| 54.37 to 59.31 | 0.0 |
| 59.31 to 64.25 | 0.0 |
| 64.25 to 69.19 | 0.0 |
| 69.19 to 74.14 | 0.0 |
| 74.14 to 79.08 | 0.0 |
| 79.08 to 84.02 | 0.0 |
| 84.02 to 88.96 | 0.0 |
| 88.96 to 93.91 | 0.0 |
| 93.91 to 98.85 | 0.0 |

| Mean free path up to (nm) | Share of the particle conductivity |
| --- | --- |
| 0.48 | 0.8% |
| 0.96 | 3.1% |
| 1.9 | 7.0% |
| 3.9 | 15.3% |
| 7.7 | 33.6% |
| 15 | 54.1% |
| 31 | 73.0% |
| 62 | 83.8% |
| 124 | 88.4% |
| 247 | 98.1% |

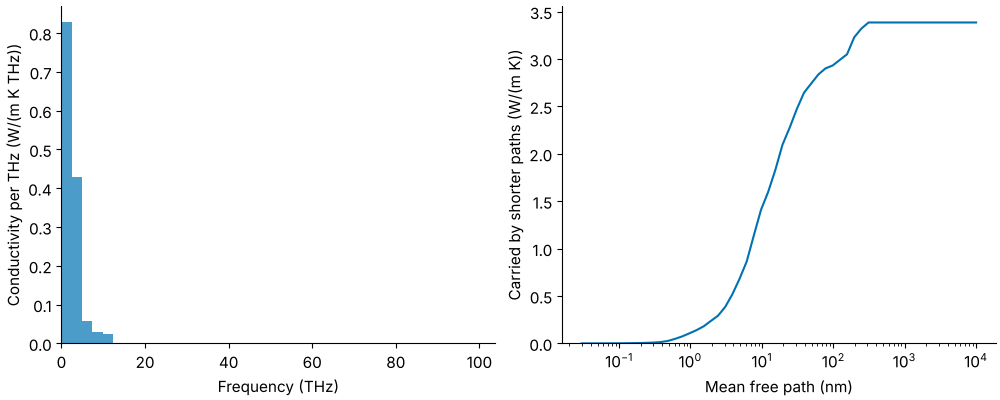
Which phonons of S11 carry the particle part of the conductivity at 300 K, by frequency (left) and accumulated over mean free path (right). Half of it comes from under 2.1 THz, and half from paths shorter than 13 nm.

Walls a distance L apart add a rate of about v/L to each mode. This is the mean conductivity with them, taking the terms between branches as unchanged, beside that of an isotopically pure crystal.

| T (K) | Large crystal | L = 10 nm | L = 30 nm | L = 100 nm | L = 1,000 nm | No isotopes |
| --- | --- | --- | --- | --- | --- | --- |
| 100 | 14.2 | 2.25 | 4.40 | 7.53 | 12.4 | 14.4 |
| 300 | 3.61 | 1.70 | 2.37 | 2.95 | 3.50 | 4.05 |
| 600 | 1.91 | 1.24 | 1.51 | 1.72 | 1.88 | unbounded in this theory |

#### Convergence

At 300 K, as means over directions in W/(m K):

| Run | Wave vectors | Range of the constants (Å) | As particles | Between branches | Total |
| --- | --- | --- | --- | --- | --- |
| Main | 980 | 6.01 | 3.385 | 0.230 | 3.615 |
| Coarser mesh | 385 | 6.01 | 3.351 | 0.227 | 3.578 |
| Coarser mesh and shorter range | 385 | 4.92 | 3.687 | 0.222 | 3.909 |

The runs' differences give an error bar on the mean at 300 K. Where the finer mesh gives more, what a mesh misses is taken to go as its spacing.

| Source | Arithmetic | Change (W/(m K)) |
| --- | --- | --- |
| Mesh, carried on to an endless one | (3.615 − 3.578)/(∛(980/385) − 1) | 0.101 |
| Range of the constants | 3.909 − 3.578 | 0.331 |

The root of the sum of their squares is 0.346 W/(m K).

A finite mesh misses the longest sound waves, and relaxation times treat collisions that keep the crystal momentum as if they resisted the flow. Both tend to make the value too low, and leaving out four-phonon scattering and defects makes it too high.

### The polymorph's values

At 300 K the mean is 3.6 ± 0.3 W/(m K). That bar is the mean's alone, and covers the mesh and the range of the third-order constants, but those constants weren't tested against DFT for S11. It doesn't cover the harmonic supercell's size, four-phonon scattering, the shift of frequencies with temperature or defects, which may matter more.

At 300 K S11 conducts 2.15, 4.93 and 3.81 W/(m K) along its conventional axes a, b and c. Half of its particle part comes from mean free paths under 13 nm, and grains of 30 nm would bring the mean down to 2.37 W/(m K).

A screw axis or glide plane pairs bands on the zone's faces. Where the mesh has points there, their heat can be counted as coherence, so that share may be too high and the particle part too low. The total is hardly affected, but the figures for grains and free paths rest on the particle part. In S11 57% of the rms force at 100 K isn't harmonic, so its values at that temperature and above are rough. No separate long-range electric term is added to the phonons, so the splitting of longitudinal from transverse optical modes is missing at Γ and rough near it. The values are for a perfect crystal, and assume that the phase survives at each temperature.



## Powder patterns and thermal motion of polymorph S11

DFT here is VASP in r²SCAN+rVV10.

The phonons here are calculated in the learned interatomic potential that was used for the structure search.

A powder pattern is how a laboratory would recognise the phase. The lines' places follow from the cell by Bragg's law, λ = 2d sin θ, and their strengths from the structure factor F = Σ f·exp(−2π² g·U·g)·exp(2πi g·r), summed over the atoms. Here g is the reciprocal vector of length 1/d, r an atom's place, U its tensor of mean square displacements, and f its scattering strength. For X-rays f starts at the atomic number and falls with sin θ/λ, and for neutrons it's a fixed length, which doesn't grow with the atomic number. Both come from standard tables for neutral, natural atoms. The wavelength is set to λ = 1.5406 Å (copper Kα₁) throughout.

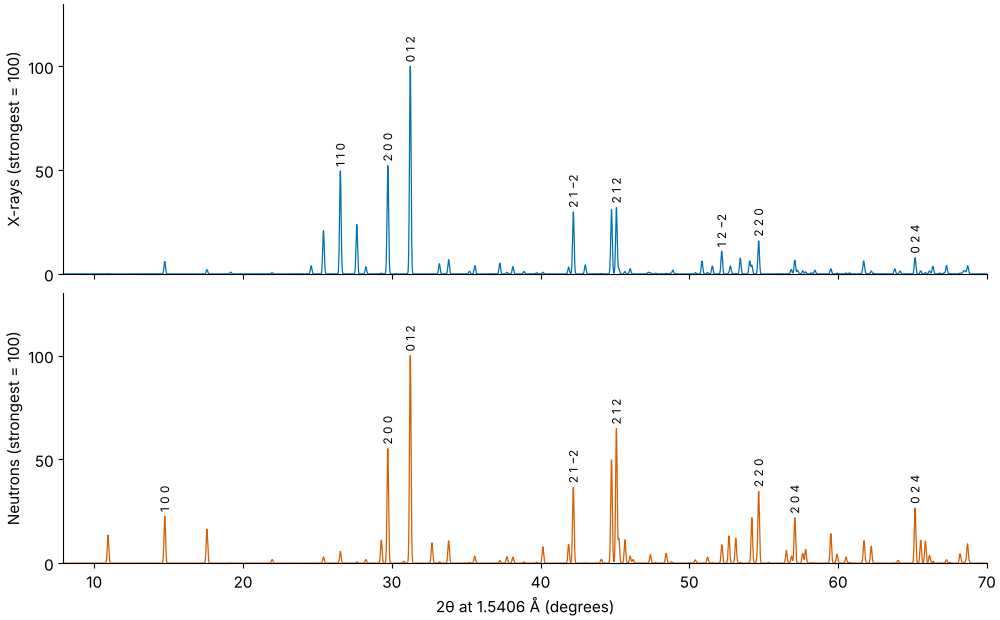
The calculated powder pattern of S11, for X-rays (top) and neutrons (bottom). Lines are given a full width of 0.12°, and some strong peaks are labelled, in the conventional cell of S11, by the reflection that adds the most at their top.

### Polymorph S11

DFT's static cell, in P2_1/m, has a = 5.991, b = 4.031 and c = 8.078 Å, with α = 90.0°, β = 95.8° and γ = 90.0°. The thermal strain comes from the learned potential's phonons in twelve strained cells. To first order it is the elastic compliance times Σ E·γ/V, where E is a mode's energy with its zero-point part, γ its Grüneisen tensor and V the volume. At 300 K that gives 0.63%, 0.37% and 0.54% along a, b and c. The cell then has a = 6.029, b = 4.046 and c = 8.121 Å, with α = 90.0°, β = 95.1° and γ = 90.0°, which is 1.7% larger in volume. The fractional coordinates are left as DFT's.

#### Thermal motion

An atom of mass m has U = Σ E·e·e*/(m·ω²), averaged over the mesh's wave vectors and summed over the branches, where E is a mode's energy with its zero-point part and e the atom's part of its eigenvector. These come from the learned potential's harmonic phonons, on a mesh of 18×12×8. A finite mesh misses a little of the longest waves' motion. At 300 K the distinct sites have the following, in Å², with B = 8π²U for the mean.

| Element and Wyckoff letter | x | y | z | Least U | Middle | Greatest | Mean U | B |
| --- | --- | --- | --- | --- | --- | --- | --- | --- |
| H e | 0.8674 | 0.2500 | 0.1850 | 0.0154 | 0.0440 | 0.0487 | 0.0360 | 2.84 |
| N e | 0.7028 | 0.2500 | 0.1326 | 0.0100 | 0.0104 | 0.0133 | 0.0112 | 0.89 |
| S e | 0.7707 | 0.2500 | 0.6432 | 0.0079 | 0.0093 | 0.0102 | 0.0091 | 0.72 |
| Sr e | 0.7343 | 0.7500 | 0.3671 | 0.0078 | 0.0093 | 0.0098 | 0.0090 | 0.71 |
| Sr e | 0.7086 | 0.7500 | 0.9078 | 0.0078 | 0.0081 | 0.0120 | 0.0093 | 0.73 |

| T (K) | Mean U of H | Mean U of N | Mean U of S | Mean U of Sr |
| --- | --- | --- | --- | --- |
| 0 | 0.0238 | 0.0044 | 0.0028 | 0.0018 |
| 100 | 0.0258 | 0.0056 | 0.0040 | 0.0034 |
| 200 | 0.0301 | 0.0082 | 0.0064 | 0.0062 |
| 300 | 0.0360 | 0.0112 | 0.0091 | 0.0091 |
| 400 | 0.0430 | 0.0144 | 0.0119 | 0.0121 |
| 600 | 0.0585 | 0.0211 | 0.0176 | 0.0180 |
| 900 | 0.0833 | 0.0312 | 0.0262 | 0.0270 |

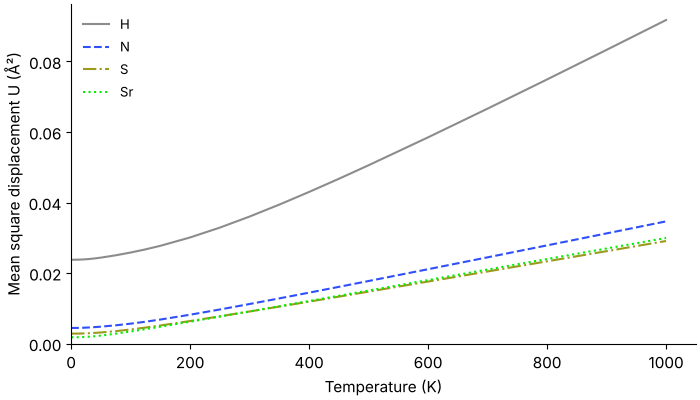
The harmonic mean square displacement along one direction in S11, averaged over directions and over each element's atoms. What remains at 0 K is zero-point motion.

#### The strongest X-ray line, worked through

For 0 1 2, d = 2.8604 Å, so 2θ = 31.24° and sin θ/λ = 0.1748 per Å. Each element's sum is over its atoms in the calculated cell of 10, and holds their phases and thermal factors.

| Element | f (electrons) | Sum, real part | Imaginary part |
| --- | --- | --- | --- |
| H | 0.64 | 1.305 | 0.000 |
| N | 4.97 | 1.942 | 0.000 |
| S | 11.82 | 1.906 | 0.000 |
| Sr | 31.08 | 3.745 | 0.000 |

Adding f times each sum gives |F| = 149.4 electrons. The line's strength is |F|² times the number of equivalent reflections, 4, times the Lorentz and polarisation factor (1 + cos²2θ)/(sin²θ·cos θ) = 24.8. Neutrons have the same form without the factor 1 + cos²2θ.

#### Lines

From 2θ = 3.1° to 70°, 82 distinct reflections reach 1% of the strongest for X-rays or for neutrons. Reflections that overlap are listed apart.

| h k l | d (Å) | 2θ (°) | Equivalents | X-ray F (electrons) | X-ray strength (strongest = 100) | Neutron F (fm) | Neutron strength (strongest = 100) |
| --- | --- | --- | --- | --- | --- | --- | --- |
| 0 0 1 | 8.0890 | 10.93 | 2 | 2.8 | 0.2 | 8.4 | 13.5 |
| 1 0 0 | 6.0048 | 14.74 | 2 | 23.7 | 6.0 | 14.6 | 22.7 |
| 1 0 −1 | 5.0416 | 17.58 | 2 | 16.7 | 2.1 | 14.8 | 16.4 |
| 0 0 2 | 4.0445 | 21.96 | 2 | 11.8 | 0.7 | 6.0 | 1.8 |
| 0 1 1 | 3.6186 | 24.58 | 4 | 23.0 | 4.0 | 0.2 | 0.0 |
| 1 0 −2 | 3.5025 | 25.41 | 2 | 77.6 | 20.9 | 9.1 | 3.0 |
| 1 1 0 | 3.3554 | 26.54 | 4 | 88.5 | 49.7 | 9.2 | 5.6 |
| 1 0 2 | 3.2239 | 27.65 | 2 | 90.6 | 23.9 | 4.5 | 0.6 |
| 1 1 −1 | 3.1555 | 28.26 | 4 | 24.9 | 3.5 | 5.4 | 1.7 |
| 1 1 1 | 3.0460 | 29.30 | 4 | 8.5 | 0.4 | 14.1 | 11.1 |
| 2 0 0 | 3.0024 | 29.73 | 2 | 144.8 | 52.2 | 45.2 | 55.2 |
| 0 1 2 | 2.8604 | 31.24 | 4 | 149.4 | 100.0 | 45.0 | 100.0 |
| 2 0 1 | 2.7362 | 32.70 | 2 | 4.7 | 0.0 | 20.8 | 9.8 |
| 0 0 3 | 2.6963 | 33.20 | 2 | 50.1 | 4.9 | 5.5 | 0.7 |
| 1 1 −2 | 2.6481 | 33.82 | 4 | 42.8 | 6.9 | 15.9 | 10.8 |
| 1 0 −3 | 2.5461 | 35.22 | 2 | 27.6 | 1.3 | 3.9 | 0.3 |
| 1 1 2 | 2.5214 | 35.58 | 4 | 4.3 | 0.1 | 8.9 | 3.1 |
| 2 0 −2 | 2.5208 | 35.59 | 2 | 48.3 | 3.9 | 3.5 | 0.2 |
| 2 1 0 | 2.4111 | 37.26 | 4 | 41.4 | 5.2 | 6.0 | 1.3 |
| 1 0 3 | 2.3816 | 37.74 | 2 | 23.1 | 0.8 | 13.4 | 3.1 |
| 2 1 −1 | 2.3573 | 38.15 | 4 | 35.1 | 3.6 | 9.2 | 2.9 |
| 2 0 2 | 2.3139 | 38.89 | 2 | 29.1 | 1.2 | 6.0 | 0.6 |
| 0 1 3 | 2.2437 | 40.16 | 4 | 18.0 | 0.8 | 15.9 | 7.9 |
| 1 1 −3 | 2.1549 | 41.89 | 4 | 37.3 | 3.3 | 17.8 | 9.1 |
| 2 1 −2 | 2.1395 | 42.20 | 4 | 113.6 | 29.9 | 35.8 | 36.6 |
| 2 0 −3 | 2.1015 | 43.01 | 2 | 62.6 | 4.3 | 2.9 | 0.1 |
| 1 1 3 | 2.0524 | 44.09 | 4 | 10.6 | 0.2 | 8.5 | 1.9 |
| 0 2 0 | 2.0230 | 44.76 | 2 | 134.4 | 18.3 | 44.2 | 25.1 |
| 0 0 4 | 2.0223 | 44.78 | 2 | 113.8 | 13.1 | 44.4 | 25.4 |
| 2 1 2 | 2.0087 | 45.10 | 4 | 126.7 | 32.0 | 50.5 | 64.7 |
| 3 0 0 | 2.0016 | 45.27 | 2 | 50.2 | 2.5 | 30.3 | 11.6 |
| 3 0 −1 | 1.9847 | 45.67 | 2 | 34.8 | 1.2 | 30.1 | 11.2 |
| 1 0 −4 | 1.9704 | 46.03 | 2 | 51.7 | 2.5 | 16.5 | 3.3 |
| 0 2 1 | 1.9626 | 46.22 | 4 | 2.5 | 0.0 | 8.5 | 1.8 |
| 1 2 0 | 1.9171 | 47.38 | 4 | 17.8 | 0.6 | 13.2 | 4.0 |
| 1 2 −1 | 1.8775 | 48.44 | 4 | 12.0 | 0.2 | 14.5 | 4.7 |
| 3 0 −2 | 1.8612 | 48.90 | 2 | 47.6 | 1.9 | 3.7 | 0.2 |
| 0 1 4 | 1.8089 | 50.41 | 4 | 17.8 | 0.5 | 7.2 | 1.1 |
| 3 1 0 | 1.7941 | 50.85 | 4 | 63.8 | 6.2 | 2.2 | 0.1 |
| 3 1 −1 | 1.7819 | 51.23 | 4 | 21.7 | 0.7 | 12.0 | 2.9 |
| 1 1 −4 | 1.7715 | 51.55 | 4 | 50.8 | 3.8 | 2.9 | 0.2 |
| 1 2 −2 | 1.7518 | 52.17 | 4 | 65.2 | 6.1 | 7.7 | 1.2 |
| 2 0 −4 | 1.7512 | 52.19 | 2 | 83.4 | 5.0 | 28.0 | 7.8 |
| 2 1 3 | 1.7365 | 52.67 | 4 | 19.2 | 0.5 | 26.0 | 13.2 |
| 3 0 2 | 1.7335 | 52.77 | 2 | 73.9 | 3.8 | 1.4 | 0.0 |
| 3 1 1 | 1.7226 | 53.12 | 4 | 11.6 | 0.2 | 25.0 | 12.0 |
| 1 2 2 | 1.7136 | 53.43 | 4 | 75.0 | 7.6 | 4.4 | 0.4 |
| 1 1 4 | 1.6950 | 54.06 | 4 | 68.7 | 6.2 | 1.5 | 0.0 |
| 3 1 −2 | 1.6908 | 54.20 | 4 | 56.3 | 4.2 | 34.3 | 21.9 |
| 3 0 −3 | 1.6805 | 54.56 | 2 | 14.1 | 0.1 | 14.1 | 1.8 |
| 2 2 0 | 1.6777 | 54.66 | 4 | 111.2 | 15.9 | 43.2 | 34.4 |
| 2 2 1 | 1.6267 | 56.53 | 4 | 4.2 | 0.0 | 18.8 | 6.2 |
| 0 2 3 | 1.6182 | 56.85 | 4 | 40.3 | 1.9 | 4.2 | 0.3 |
| 0 0 5 | 1.6178 | 56.87 | 2 | 21.1 | 0.3 | 18.8 | 3.0 |
| 2 0 4 | 1.6119 | 57.09 | 2 | 106.8 | 6.7 | 50.4 | 21.8 |
| 2 1 −4 | 1.6072 | 57.28 | 4 | 39.1 | 1.8 | 0.2 | 0.0 |
| 1 0 −5 | 1.5983 | 57.62 | 2 | 51.7 | 1.5 | 23.7 | 4.8 |
| 3 1 2 | 1.5934 | 57.82 | 4 | 29.4 | 1.0 | 19.9 | 6.7 |
| 2 2 −2 | 1.5778 | 58.45 | 4 | 39.6 | 1.7 | 2.5 | 0.1 |
| 3 1 −3 | 1.5520 | 59.52 | 4 | 48.4 | 2.5 | 29.7 | 14.2 |
| 3 0 3 | 1.5426 | 59.91 | 2 | 6.8 | 0.0 | 17.1 | 2.3 |
| 1 2 3 | 1.5418 | 59.95 | 4 | 19.5 | 0.4 | 11.6 | 2.2 |
| 1 0 5 | 1.5282 | 60.54 | 2 | 29.0 | 0.4 | 19.3 | 2.9 |
| 0 1 5 | 1.5022 | 61.70 | 4 | 61.5 | 3.7 | 7.2 | 0.8 |
| 4 0 0 | 1.5012 | 61.74 | 2 | 79.8 | 3.1 | 35.6 | 9.7 |
| 3 0 −4 | 1.4906 | 62.23 | 2 | 55.0 | 1.5 | 32.9 | 8.2 |
| 2 2 −3 | 1.4574 | 63.81 | 4 | 52.2 | 2.5 | 2.4 | 0.1 |
| 4 0 1 | 1.4529 | 64.03 | 2 | 15.0 | 0.1 | 13.5 | 1.3 |
| 4 0 −2 | 1.4502 | 64.17 | 2 | 56.4 | 1.4 | 3.0 | 0.1 |
| 0 2 4 | 1.4302 | 65.18 | 4 | 92.3 | 7.4 | 42.5 | 25.4 |
| 1 1 5 | 1.4296 | 65.20 | 4 | 23.3 | 0.5 | 9.7 | 1.3 |
| 3 2 0 | 1.4228 | 65.56 | 4 | 41.1 | 1.5 | 28.1 | 11.0 |
| 3 2 −1 | 1.4168 | 65.87 | 4 | 28.2 | 0.7 | 27.7 | 10.7 |
| 1 2 −4 | 1.4115 | 66.15 | 4 | 42.2 | 1.5 | 16.5 | 3.8 |
| 4 1 0 | 1.4074 | 66.37 | 4 | 56.7 | 2.7 | 1.8 | 0.0 |
| 4 1 −1 | 1.4066 | 66.41 | 4 | 39.3 | 1.3 | 7.7 | 0.8 |
| 2 1 −5 | 1.3903 | 67.29 | 4 | 71.0 | 4.1 | 11.0 | 1.6 |
| 2 0 5 | 1.3739 | 68.20 | 2 | 31.6 | 0.4 | 26.3 | 4.6 |
| 3 2 −2 | 1.3697 | 68.44 | 4 | 40.3 | 1.3 | 3.5 | 0.2 |
| 4 0 2 | 1.3681 | 68.53 | 2 | 50.6 | 1.0 | 5.6 | 0.2 |
| 4 1 −2 | 1.3652 | 68.70 | 4 | 61.2 | 2.9 | 26.6 | 9.3 |
| 4 0 −3 | 1.3644 | 68.75 | 2 | 59.1 | 1.4 | 0.3 | 0.0 |

### Limits

As a test, six supercells were drawn from the harmonic phonons' own distribution of displacements, with zero-point motion. This is the rms force that the harmonic constants miss in them, as a share of the whole, at the first of 100, 300 and 600 K where it passes 40%. A large share need not shift an element's mean frequency much.

| T (K) | All atoms of S11 | H | N | S | Sr |
| --- | --- | --- | --- | --- | --- |
| 100 | 57% | 58% | 58% | 14% | 27% |

Texture, absorption, anomalous scattering and diffuse scattering are left out. In S11 57% of the rms force at 100 K isn't harmonic, so its values at that temperature and above are rough. No separate long-range electric term is added to the phonons, so the splitting of longitudinal from transverse optical modes is missing at Γ and rough near it. Ordinary hydrogen gives neutrons a large incoherent background, and the deuteride's strengths would differ.
